# Simulated properties of V2CrGeF20, polymorph F2-16

The nominal charges in V2CrGeF20 are V +5, Cr +6, Ge +4 and F -1. A structure search gave the polymorphs and their orderings their names. “The learned potential” is the interatomic potential of that search. Our DFT code, like VASP, is a plane-wave DFT code. r²SCAN+EpsX is a hybrid whose share of exact exchange is set by the crystal's calculated ε∞. These logs supplement a report on the compound, whose other calculations supply the inputs that aren't derived here.

F2-16, an ordered state, as relaxed in r²SCAN+rVV10 with no U, in fractional coordinates:
P1; a 5.400, b 11.185, c 11.714, α 68.7, β 76.7, γ 90.0
V 0.133 0.928 0.737
V 0.726 0.136 0.551
V 0.873 0.947 0.254
V 0.327 0.554 0.350
Cr 0.489 0.045 0.021
Cr 0.114 0.464 0.775
Ge 0.928 0.539 0.148
Ge 0.521 0.507 0.961
F 0.764 0.138 0.928
F 0.205 0.455 0.087
F 0.711 0.455 0.087
F 0.308 0.139 0.928
F 0.519 0.928 0.961
F 0.516 0.656 0.971
F 0.701 0.265 0.599
F 0.347 0.419 0.311
F 0.509 0.508 0.456
F 0.908 0.069 0.686
F 0.722 0.978 0.559
F 0.338 0.715 0.325
F 0.999 0.666 0.006
F 0.214 0.958 0.576
F 0.143 0.615 0.210
F 0.879 0.820 0.773
F 0.858 0.406 0.287
F 0.350 0.820 0.773
F 0.650 0.615 0.210
F 0.409 0.068 0.687
F 0.825 0.554 0.838
F 0.176 0.935 0.132
F 0.691 0.934 0.132
F 0.175 0.608 0.653
F 0.519 0.352 0.965
F 0.434 0.112 0.132
F 0.710 0.625 0.584
F 0.711 0.750 0.585
F 0.014 0.187 0.445
F 0.040 0.507 0.456
F 0.062 0.956 0.875
F 0.543 0.187 0.445
F 0.918 0.110 0.161
F 0.341 0.555 0.838
F 0.061 0.956 0.349
F 0.039 0.360 0.926
F 0.848 0.780 0.305
F 0.913 0.393 0.721
F 0.589 0.955 0.350
F 0.370 0.394 0.721
V has 6 F at 1.69–2.02 Å; Cr has 6 F at 1.68–2.01 Å; Ge has 6 F at 1.71–1.91 Å.
By those neighbours, the V polyhedra share corners with one another and form isolated groups and chains; no two Cr share an anion; the Ge polyhedra share corners with one another and form chains. All the bonds between cations and anions together form isolated groups and chains.

A calculation below may use another cell or other axes, or relax the structure again.

## Magnetism of V2CrGeF20, polymorph F2-16

These runs look for the magnetic ground state. They fix a Hubbard U, try several fillings of the open shells, and go on to compare spin orders where there are any to compare.

Starting structure, polymorph F2-16, as r²SCAN+rVV10 relaxed it
atoms  volume (Å³ an atom)
48     13.309

Our DFT code, linear response in r²SCAN+U, polymorph F2-16, in a first state, with U in = Cr 4.0 eV, cell repeated 2×1×1
Crystal: 96 atoms, lattice volume = 1277.645 Å³
Cr (atom 44 and its equivalents): n₀ = 3.8561, χ₀ = -0.4618 eV⁻¹, χ = -0.1315 eV⁻¹, U = 5.436 eV
Cr (atom 45 and its equivalents): n₀ = 3.8648, χ₀ = -0.4632 eV⁻¹, χ = -0.1309 eV⁻¹, U = 5.479 eV

Our DFT code, linear response in r²SCAN+U, polymorph F2-16, in the lowest state of the search below, with U in = Cr 5.46 eV, cell repeated 2×1×1
Crystal: 96 atoms, lattice volume = 1277.645 Å³
Cr (atom 44 and its equivalents): n₀ = 3.8240, χ₀ = -0.4519 eV⁻¹, χ = -0.1300 eV⁻¹, U = 5.480 eV
Cr (atom 45 and its equivalents): n₀ = 3.8336, χ₀ = -0.4534 eV⁻¹, χ = -0.1293 eV⁻¹, U = 5.529 eV

U by element, polymorph F2-16. The U used comes from the state before the last search, as the mean over that element's sites, and the last column is how far it moves when recalculated in that search's lowest state
element  U used (eV)  from             change (eV)
Cr       5.46         linear response  0.04

Occupation-matrix control in r²SCAN+U, polymorph F2-16, Cr with 1 electrons: 5 of 5 starts converged (the shell has 5 high-spin fillings), and the lowest 5 are listed
start            above lowest (eV an ion)  gap (eV)  moments (μB)
↑ xy, ↓ none     0.0000                    1.22      F |m| 0.00 to 0.12 Cr +1.03,+1.04
↑ x2-y2, ↓ none  0.0000                    1.21      F |m| 0.00 to 0.12 Cr +1.03,+1.04
↑ z2, ↓ none     0.0000                    1.22      F |m| 0.00 to 0.12 Cr +1.03,+1.04
↑ xz, ↓ none     0.3962                    0.70      Cr +1.01,+1.01
↑ yz, ↓ none     0.3962                    0.70      Cr +1.01,+1.01

Our DFT code, U-ramping in r²SCAN+U, polymorph F2-16 (some columns)
ramp step   1: up U = 0.0000 eV  F+E_penalty+E_count = -59438.03283939 eV  (n_scf = 25, accepted)
ramp step   2: up U = 0.2500 eV  F+E_penalty+E_count = -59437.52976666 eV  (n_scf = 12, accepted)
ramp step   3: up U = 0.5000 eV  F+E_penalty+E_count = -59437.02757187 eV  (n_scf = 11, accepted)
ramp step   4: up U = 1.0000 eV  F+E_penalty+E_count = -59436.02578329 eV  (n_scf = 12, accepted)
ramp step   5: up U = 1.5000 eV  F+E_penalty+E_count = -59435.02749829 eV  (n_scf = 12, accepted)
ramp step   6: up U = 2.2500 eV  F+E_penalty+E_count = -59433.53690146 eV  (n_scf = 13, accepted)
ramp step   7: up U = 3.0000 eV  F+E_penalty+E_count = -59432.05505330 eV  (n_scf = 14, accepted)
ramp step   8: up U = 3.7500 eV  F+E_penalty+E_count = -59430.58280603 eV  (n_scf = 14, accepted)
ramp step   9: up U = 4.5000 eV  F+E_penalty+E_count = -59429.12133587 eV  (n_scf = 15, accepted)
ramp step  10: up U = 5.2500 eV  F+E_penalty+E_count = -59427.67230279 eV  (n_scf = 16, accepted)
ramp step  11: up U = 5.4600 eV  F+E_penalty+E_count = -59427.26910835 eV  (n_scf = 14, accepted)

The routes to the ground state at that U, polymorph F2-16. Each is named for its start, which the run is free to leave. The fillings tried have the nominal charge's count of electrons, or one within an electron of it. Where none of them beat the state that the search began with, an element's lowest filling is that state's
route                          E (eV)        gap (eV)  moments (μB)
lowest of all                  -59427.26911  1.206     F |m| 0.00 to 0.12 Cr +1.03,+1.04
each element's lowest filling  -59427.26911  1.209     F |m| 0.00 to 0.12 Cr +1.03,+1.04
Our code's search              -59427.26827  1.208     F |m| 0.00 to 0.12 Cr +1.03,-1.04
U-ramping                      -59427.26911  1.206     F |m| 0.00 to 0.12 Cr +1.03,+1.04

The state that goes on, after relaxation of the cell and atoms in r²SCAN+U+D4, polymorph F2-16
state      atoms  volume (Å³ an atom)  space group  E (eV)        gap (eV)  moments (μB)
filling 1  48     13.792               Cm           -59429.21568  1.123     F |m| 0.00 to 0.13 Cr +1.06,+1.07

The primitive cell to which the supercells and wavevectors below refer, and its spins, polymorph F2-16
a =   5.4120   0.0218  -0.0509  (Å; length 5.412)
b =  -0.0459  11.4046   0.0832  (Å; length 11.405)
c =  -2.5889  -4.4410  10.7178  (Å; length 11.887)
element  fractional position   moment (μB)
Cr       0.5086 0.9533 0.0196  +1.06
Cr       0.8882 0.5358 0.7779  +1.07

Collinear spin orders in r²SCAN+U, polymorph F2-16: the lowest 11 of 11, each against parallel spins in its own supercell (rows of the matrix on the primitive cell)
supercell    spins  above parallel (meV a primitive cell)  gap (eV)
101/010/002  uudd   -0.049                                 1.14
101/010/002  uddu   -0.044                                 1.14
100/010/002  uddu   -0.001                                 1.11
100/011/002  uddu   -0.000                                 1.11
100/020/001  uudd   -0.000                                 1.11
101/010/002  uuud   0.182                                  1.14
100/010/002  uuud   0.384                                  1.11
100/020/001  uddu   0.766                                  1.11
100/010/002  uudd   0.767                                  1.11
100/011/002  uudd   0.767                                  1.11
100/010/001  ud     0.767                                  1.11

The order that is called the lowest from here on, polymorph F2-16
uudd in 101/010/002

Heisenberg fit, E = −Σ J s·s′ over pairs of unit spins within 9.43 Å, polymorph F2-16: 11 orders, rms energy 0.480 meV, rms miss of an order that is left out 0.005 meV
pair   distance (Å)  pairs a cell  J (meV)         error (meV)
Cr–Cr  5.27–5.27     2             0.192           0.003
Cr–Cr  5.41–5.41     2             -0.107          0.001
Cr–Cr  8.56–8.56     2             0.000           0.001
Cr–Cr  8.79–8.79     1             0.001           0.001
Cr–Cr  9.29–9.30     2             not determined

Our DFT code, HSE06, polymorph F2-16, the lowest order, run in supercell 101/010/002
Crystal: 96 atoms, lattice volume = 1324.027 Å³
Magnetization: 0.0000 μB (388.0000 up, 388.0000 down)
Absolute magnetization: 5.4422 μB (∫|ρ↑−ρ↓|, with the PAW one-centre terms)
E sigma→0 (E₀):  -118631.409086 eV

Our DFT code, HSE06, polymorph F2-16, a rival (uddu in 101/010/002), run in supercell 101/010/002
Crystal: 96 atoms, lattice volume = 1324.027 Å³
Magnetization: 0.0000 μB (388.0000 up, 388.0000 down)
Absolute magnetization: 5.4422 μB (∫|ρ↑−ρ↓|, with the PAW one-centre terms)
E sigma→0 (E₀):  -118631.409087 eV

That rival above the lowest order, polymorph F2-16. It is the closest among the orders that fit one supercell with the lowest, kept their moments before the hybrid and differ from it in the fitted pairs' alignments. The hybrid's difference is rounded to a hundredth of a meV
functional  meV a primitive cell
r²SCAN+U    0.005
HSE06       -0.000

Classical Monte Carlo on the fitted couplings, without anisotropy, polymorph F2-16. Those that aren't determined keep the damped fit's own values. The order parameter m is the root of the spins' share in their strongest wavevector, and the other columns are the largest cell's. χ is from the net moment's mean square with nothing subtracted, so in a cell with a net moment it grows with the cell
T (K)   m, 320 spins  m, 1008 spins  m, 4000 spins  C (k_B a spin)  χ (μB/T a spin)  net moment / saturation  wavevector
0.0462  0.301         0.300          0.214          0.90            0.235            0.003                    0.35 0.7 0.1
0.0614  0.291         0.278          0.179          1.12            0.244            0.003                    0.35 0.4 0.5
0.0814  0.289         0.253          0.169          0.99            0.246            0.004                    0.35 0.7 0.1
0.108   0.274         0.246          0.155          1.04            0.267            0.005                    0.35 0.3 0.5
0.143   0.269         0.232          0.141          1.20            0.3              0.006                    0.35 0.8 0.1
0.19    0.257         0.212          0.124          0.95            0.321            0.007                    0.35 0 0.7

Peaks in that Monte Carlo, polymorph F2-16
spins  peak of m's variance (K)  maximum of smoothed C (K)  its height (k_B a spin)
320    0.05                      0.134                      1.13
1008   0.06                      0.253                      1.30
4000   0.08                      0.271                      1.20
peak of m's variance for 8 sets of couplings drawn from the fit's errors, each cooled through half as many temperatures, 320 spins (K): 0.07, 0.17, 0.13, 0.05, 0.16, 0.05, 0.05, 0.11
their standard deviation (K): 0.05
m at the lowest temperature (0.0462 K), from the smallest cell to the largest: 0.301, 0.300, 0.214
the largest cell's strongest wavevector at the 8 temperatures below the peak: 0.35 0.4 0.5 at 2; 0.35 0.3 0.6 at 2; 0.35 0.7 0.1 at 1; 0.35 0.5 0.4 at 1; others at 2
its highest m there: 0.214, too low to establish an order with one wavevector

The lowest order after its own relaxation in r²SCAN+U+D4, polymorph F2-16. A supercell has its own k-mesh, so this energy doesn't compare with the primitive cell's
state         atoms  volume (Å³ an atom)  space group  E (eV)         gap (eV)  moments (μB)
lowest order  96     13.792               Cm           -118858.43233  1.142     F |m| 0.00 to 0.13 Cr +1.06,+1.07,-1.06,-1.07



Our DFT code, the lowest of the runs with spin–orbit coupling, polymorph F2-16. Fully relativistic potentials give this energy a zero of its own.
r²SCAN+U gives a shell that isn't half full too little orbital moment, in an f shell by several times, so its orbital and total moments here are unreliable
Magnetization: |M| = 0.0000 μB,  M = (-0.0000, +0.0000, -0.0000) μB
E sigma→0 (E₀):  -118829.298985 eV
--- Hubbard shell moments (per corrected site; Tr N in electrons; μ in μ_B) ---
  shell 0 (Cr): Tr N=3.8201  μ_S=(+1.2900, +0.0130, -0.0102)  μ_L=(-0.0275, -0.0003, +0.0002)  μ=(+1.2625, +0.0127, -0.0100)
  shell 1 (Cr): Tr N=3.8285  μ_S=(+1.3154, +0.0133, -0.0104)  μ_L=(-0.0274, -0.0002, +0.0003)  μ=(+1.2879, +0.0130, -0.0101)
  shell 2 (Cr): Tr N=3.8201  μ_S=(-1.2900, -0.0130, +0.0102)  μ_L=(+0.0275, +0.0003, -0.0002)  μ=(-1.2625, -0.0127, +0.0100)
  shell 3 (Cr): Tr N=3.8285  μ_S=(-1.3154, -0.0133, +0.0104)  μ_L=(+0.0274, +0.0002, -0.0003)  μ=(-1.2879, -0.0130, +0.0101)

Our DFT code, high-frequency dielectric tensor by linear response in HSE06, polymorph F2-16, and the hybrid's share of exact exchange
  2.293    0.000   -0.000
  0.000    2.167   -0.003
 -0.000   -0.003    2.194
3 / trace = 3 / 6.654 = 0.451

On the structure relaxed in r2SCAN+EpsX+D4, polymorph F2-16 (96 atoms, Cm, 13.741 Å³ an atom). The gaps are between the points of a coarse k-mesh, and so are upper limits
method and order                E (eV)         gap (eV)  net moment (μB)  moments (μB)
r2SCAN+EpsX+D4, lowest order    -118756.92677  6.6       0.0              Cr +0.85,+0.85,-0.85,-0.85
r2SCAN+EpsX+D4, parallel spins  -118756.92564  6.582     4.0              Cr +0.85,+0.85,+0.85,+0.85
HSE06+D4, lowest order          -118638.06825  2.779     0.0              Cr +0.79,+0.79,-0.79,-0.79

The lowest order's own cell after that relaxation, and its moments over 0.3 μB, polymorph F2-16
a =  10.7112   0.0438  -0.1007  (Å; length 10.712)
b =   0.0447 -11.3162  -0.0969  (Å; length 11.317)
c =  -2.7959   4.3731 -10.8195  (Å; length 12.000)
element  fractional position   moment (μB)
Cr       0.2442 0.0448 0.9785  +0.85
Cr       0.0561 0.4701 0.2264  +0.85
Cr       0.7442 0.0448 0.9785  -0.85
Cr       0.5561 0.4701 0.2264  -0.85

### Limits

An order is the lowest only among the collinear ones that were tried, and on the one state of the open shells that they started from. Any temperature is for classical spins with fitted couplings. For an open f shell that isn't half filled, those leave out the shell's large anisotropy, and the temperature is no prediction.

## Thermal expansion and heat capacity of polymorph F2-16

The phonons here are calculated in the learned interatomic potential that was used for the structure search.

### Polymorph F2-16

The structure (P1, 48 atoms) was taken from DFT and relaxed again in the learned potential, since phonons need a structure at rest in the forces that are used. Its volume went from 13.309 to 13.627 Å³ per atom, a change of 2.4%, and the furthest that an atom moved within the cell was 0.111 Å. The conventional cell is then a = 5.377, b = 11.381 and c = 11.832 Å, with α = 68.7°, β = 76.9° and γ = 90.0°.

The force constants come from moving each of the 48 atoms of the primitive cell by ±0.02 Å along three axes, in a supercell of 2976 atoms whose shortest repeat is 36.9 Å. On a mesh of 12×6×6 wave vectors, which avoids Γ, the frequencies reach 28.81 THz and average 10.26 THz. As interpolated, the lowest is imaginary, at 0.27i THz, and the 0.04% of the modes that are imaginary or under 0.1 THz are left out of every sum.

The softest interpolated modes were calculated again in supercells that hold their wave vectors, which are given in the conventional cell's reciprocal axes.

| q | Atoms in the supercell | Lowest mode as interpolated (THz) | Calculated directly (THz) |
| --- | --- | --- | --- |
| (0, −1/9, −1/9) | 432 | 0.28i | 0.12 |
| (0, 0, 1/2) | 96 | 0.08i | 0.46 |
| (0, 0, 1/6) | 288 | 0.30i | 0.22 |

The harmonic modes give the following.

| T (K) | Heat capacity at a fixed cell (J/(K mol of atoms)) | Vibrational entropy (J/(K mol of atoms)) |
| --- | --- | --- |
| 50 | 4.80 | 3.32 |
| 100 | 9.76 | 8.23 |
| 150 | 13.38 | 12.92 |
| 200 | 15.96 | 17.14 |
| 250 | 17.87 | 20.92 |
| 300 | 19.30 | 24.31 |
| 350 | 20.38 | 27.37 |
| 400 | 21.20 | 30.15 |
| 450 | 21.84 | 32.68 |
| 500 | 22.33 | 35.01 |
| 600 | 23.03 | 39.15 |
| 700 | 23.49 | 42.74 |
| 800 | 23.81 | 45.89 |
| 900 | 24.03 | 48.71 |
| 1000 | 24.19 | 51.25 |

As a test, six supercells were drawn from the harmonic phonons' own distribution of displacements, with zero-point motion. This is the rms force that the harmonic constants miss in them, as a share of the whole, at the first of 100, 300 and 600 K where it passes 40%. The test's supercell is smaller than the phonons', and has harmonic constants of its own. A large share need not shift an element's mean frequency much.

| T (K) | All atoms of F2-16 | F | V | Cr | Ge |
| --- | --- | --- | --- | --- | --- |
| 300 | 42% | 50% | 29% | 27% | 24% |

Polymorph F2-16's thermal expansion couldn't be calculated. To first order, warming to 300 K would strain it by 2.0% in the mean and 3.8% along one direction, and that theory is used only up to 1.7% and 3%. On the 12×6×6 mesh that gives the expansion, which can miss softer modes between its points, its lowest interpolated branch reaches 0.27i THz, and so soft a branch can make the strains from warming far too large. With the force constants interpolated between the supercell's own wave vectors, F2-16 has imaginary modes down to 0.30i THz, which are left out of any sum that meets them. At q = (0, 0, 1/6) in the conventional cell's reciprocal axes, interpolation gives 0.30i THz, and a supercell that holds that wave vector gives 0.22 THz. So that mode is an artefact of the interpolation. The potential has no spins, so magnetic order, its heat capacity and its coupling to the lattice are left out. In F2-16 42% of the rms force at 300 K isn't harmonic, so its values at that temperature and above are rough. No separate long-range electric term is added to the phonons, so the splitting of longitudinal from transverse optical modes is missing at Γ and rough near it. Values above room temperature assume that the phase survives.

## Inelastic neutron scattering of polymorph F2-16

The phonons here are calculated in the learned interatomic potential that was used for the structure search.

A neutron that creates a phonon loses that phonon's energy, so the scattering at each momentum transfer Q maps the spectrum. For one mode of angular frequency ω and eigenvector e, the strength is |Σ b·exp(−Q·U·Q/2)·(Q·e)/√m|²·(n + 1)·ħ/(2ω). Σ runs over the primitive cell's N atoms, b is the natural element's coherent scattering length in pymatgen's table, U the atom's mean square displacement, m its mass and n the mode's occupation. The dynamical matrix is taken at Q with the atoms' positions in its phases, so e already holds the phase factor through which the atoms interfere. S(Q, E) is the sum of the strengths in an energy bin, averaged over the directions of Q, and divided by N and by the bin's width. Modes under 0.1 THz are left out.

### Polymorph F2-16

The phonons are the learned potential's, from a supercell of 2976 atoms. In each of 40 shells of Q, 0.25 1/Å thick, 100 vectors were drawn at random. The table gives S(Q, E) in thousandths of fm² per meV and atom, averaged over ranges of Q in 1/Å. Empty rows are skipped. Below the optical modes the scattering comes from few of the vectors, and is the least sure. Warming fills the low modes, but its thermal factor also weakens every one-phonon line, so the warm spectrum can lie under the cold one at high energies.

| Energy (meV) | 20 K, Q 0 to 2 | 20 K, Q 2 to 4 | 20 K, Q 4 to 6 | 20 K, Q 6 to 8 | 20 K, Q 8 to 10 | 300 K, Q 2 to 10 |
| --- | --- | --- | --- | --- | --- | --- |
| 0.0 to 2.6 | 5.5 | 71.3 | 157.5 | 251.7 | 358.6 | 572.9 |
| 2.6 to 5.2 | 6.5 | 90.5 | 215.2 | 328.5 | 471.6 | 401.2 |
| 5.2 to 7.7 | 7.3 | 79.0 | 192.4 | 289.7 | 371.6 | 231.2 |
| 7.7 to 10.3 | 5.5 | 60.9 | 148.1 | 225.9 | 291.3 | 140.0 |
| 10.3 to 12.9 | 3.8 | 44.6 | 113.5 | 164.0 | 217.9 | 85.7 |
| 12.9 to 15.5 | 1.1 | 17.2 | 40.1 | 65.2 | 86.0 | 34.5 |
| 15.5 to 18.1 | 2.1 | 28.5 | 63.7 | 99.2 | 136.2 | 42.9 |
| 18.1 to 20.7 | 2.1 | 23.4 | 52.8 | 85.7 | 117.3 | 37.6 |
| 20.7 to 23.2 | 2.5 | 25.8 | 61.9 | 98.3 | 141.3 | 39.7 |
| 23.2 to 25.8 | 1.8 | 17.7 | 44.4 | 74.5 | 102.9 | 26.9 |
| 25.8 to 28.4 | 1.3 | 12.6 | 30.1 | 51.0 | 70.4 | 20.3 |
| 28.4 to 31.0 | 1.2 | 11.2 | 28.0 | 45.7 | 63.7 | 16.1 |
| 31.0 to 33.6 | 1.6 | 11.1 | 28.0 | 44.3 | 63.4 | 14.3 |
| 33.6 to 36.1 | 2.0 | 11.9 | 31.3 | 53.4 | 68.2 | 14.9 |
| 36.1 to 38.7 | 3.4 | 14.1 | 37.8 | 64.6 | 87.4 | 15.2 |
| 38.7 to 41.3 | 2.5 | 8.0 | 21.1 | 37.6 | 50.7 | 8.7 |
| 41.3 to 43.9 | 1.6 | 6.5 | 16.7 | 30.1 | 40.0 | 7.9 |
| 43.9 to 46.5 | 0.6 | 2.9 | 6.8 | 13.2 | 16.9 | 4.4 |
| 46.5 to 49.1 | 1.4 | 5.6 | 15.6 | 27.9 | 37.2 | 8.3 |
| 49.1 to 51.6 | 1.9 | 6.8 | 18.5 | 34.2 | 48.4 | 9.8 |
| 51.6 to 54.2 | 0.3 | 1.6 | 4.2 | 8.3 | 10.4 | 2.2 |
| 54.2 to 56.8 | 0.4 | 2.6 | 6.7 | 12.5 | 18.6 | 3.7 |
| 56.8 to 59.4 | 0.2 | 1.7 | 4.7 | 8.2 | 10.0 | 2.3 |
| 59.4 to 62.0 | 0.3 | 1.8 | 4.3 | 7.6 | 10.6 | 2.1 |
| 62.0 to 64.5 | 0.3 | 2.0 | 5.0 | 8.6 | 13.6 | 2.9 |
| 64.5 to 67.1 | 0.3 | 1.8 | 4.5 | 7.6 | 11.9 | 2.9 |
| 67.1 to 69.7 | 0.4 | 2.0 | 5.0 | 8.5 | 12.9 | 3.1 |
| 69.7 to 72.3 | 0.2 | 1.2 | 3.1 | 5.1 | 7.8 | 1.9 |
| 82.6 to 85.2 | 0.4 | 1.5 | 4.0 | 7.3 | 9.9 | 1.6 |
| 85.2 to 87.8 | 1.2 | 4.1 | 10.9 | 19.9 | 27.3 | 4.7 |
| 87.8 to 90.4 | 0.4 | 1.1 | 3.3 | 6.4 | 9.1 | 1.5 |
| 90.4 to 92.9 | 0.1 | 0.8 | 1.7 | 3.0 | 4.0 | 0.6 |
| 92.9 to 95.5 | 0.2 | 1.5 | 3.7 | 6.6 | 8.8 | 1.3 |
| 95.5 to 98.1 | 0.5 | 3.8 | 9.1 | 15.7 | 21.6 | 3.3 |
| 98.1 to 100.7 | 0.4 | 2.9 | 6.3 | 11.5 | 15.7 | 2.9 |
| 100.7 to 103.3 | 0.3 | 1.9 | 4.1 | 7.8 | 10.1 | 1.8 |
| 103.3 to 105.9 | 0.2 | 1.4 | 3.3 | 5.8 | 7.8 | 1.3 |
| 105.9 to 108.4 | 0.0 | 0.2 | 0.4 | 0.9 | 1.2 | 0.2 |
| 118.8 to 121.4 | 0.1 | 1.0 | 1.1 | 2.7 | 2.8 | 0.3 |

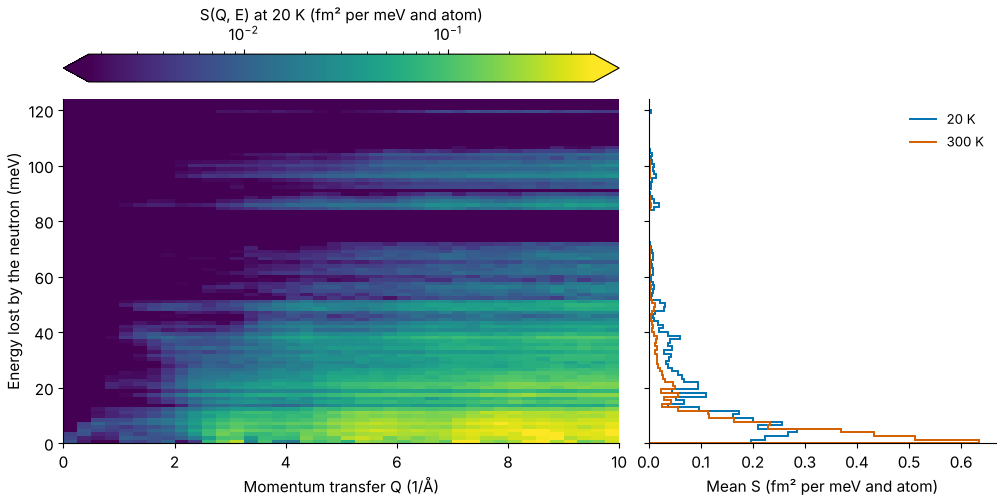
The coherent one-phonon scattering by a powder of F2-16 at 20 K (left, on a logarithmic scale), and its mean over Q from 2 to 10 1/Å at two temperatures (right). The speckle comes from sampling 100 vectors in each shell of Q.

These are the peaks of the mean spectrum at 20 K. A peak is a bin, 1.29 meV wide, that stands over three combined standard errors above the dip between it and any higher one. The search starts after the first bin that lies wholly above 0.1 THz, and at most the ten highest are listed.

| Energy (meV) | THz | S (fm² per meV and atom) | Standard error of S over ten batches of directions |
| --- | --- | --- | --- |
| 4.5 | 1.09 | 0.2851 | ±0.0049 |
| 7.1 | 1.72 | 0.2556 | ±0.0027 |
| 11.0 | 2.65 | 0.1739 | ±0.0020 |
| 14.8 | 3.59 | 0.0677 | ±0.0012 |
| 17.4 | 4.21 | 0.1104 | ±0.0008 |
| 21.3 | 5.15 | 0.0957 | ±0.0013 |
| 31.6 | 7.65 | 0.0427 | ±0.0005 |
| 34.2 | 8.27 | 0.0452 | ±0.0007 |
| 38.1 | 9.21 | 0.0598 | ±0.0004 |
| 49.7 | 12.02 | 0.0321 | ±0.0007 |

### Limits

As a test, six supercells were drawn from the harmonic phonons' own distribution of displacements, with zero-point motion. This is the rms force that the harmonic constants miss in them, as a share of the whole, at the first of 100, 300 and 600 K where it passes 40%. The test's supercell is smaller than the phonons', and has harmonic constants of its own. A large share need not shift an element's mean frequency much.

| T (K) | All atoms of F2-16 | F | V | Cr | Ge |
| --- | --- | --- | --- | --- | --- |
| 300 | 42% | 50% | 29% | 27% | 24% |

The bars cover the sampling alone. Incoherent scattering, absorption, scattering by several phonons and the modes' widths are left out, as is which Q and E an instrument can reach. With the force constants interpolated between the supercell's own wave vectors, F2-16 has imaginary modes down to 0.30i THz, which are left out of any sum that meets them. At q = (0, 0, 1/6) in the conventional cell's reciprocal axes, interpolation gives 0.30i THz, and a supercell that holds that wave vector gives 0.22 THz. So that mode is an artefact of the interpolation. In F2-16 42% of the rms force at 300 K isn't harmonic, so its values at that temperature and above are rough. No separate long-range electric term is added to the phonons, so the splitting of longitudinal from transverse optical modes is missing at Γ and rough near it. The potential has no spins, and magnetic scattering is left out.

## Powder patterns and thermal motion of polymorph F2-16

DFT here is VASP in r²SCAN+rVV10.

The phonons here are calculated in the learned interatomic potential that was used for the structure search.

A powder pattern is how a laboratory would recognise the phase. The lines' places follow from the cell by Bragg's law, λ = 2d sin θ, and their strengths from the structure factor F = Σ f·exp(−2π² g·U·g)·exp(2πi g·r), summed over the atoms. Here g is the reciprocal vector of length 1/d, r an atom's place, U its tensor of mean square displacements, and f its scattering strength. For X-rays f starts at the atomic number and falls with sin θ/λ, and for neutrons it's a fixed length, which doesn't grow with the atomic number. Both come from standard tables for neutral, natural atoms. The wavelength is set to λ = 1.5406 Å (copper Kα₁) throughout.

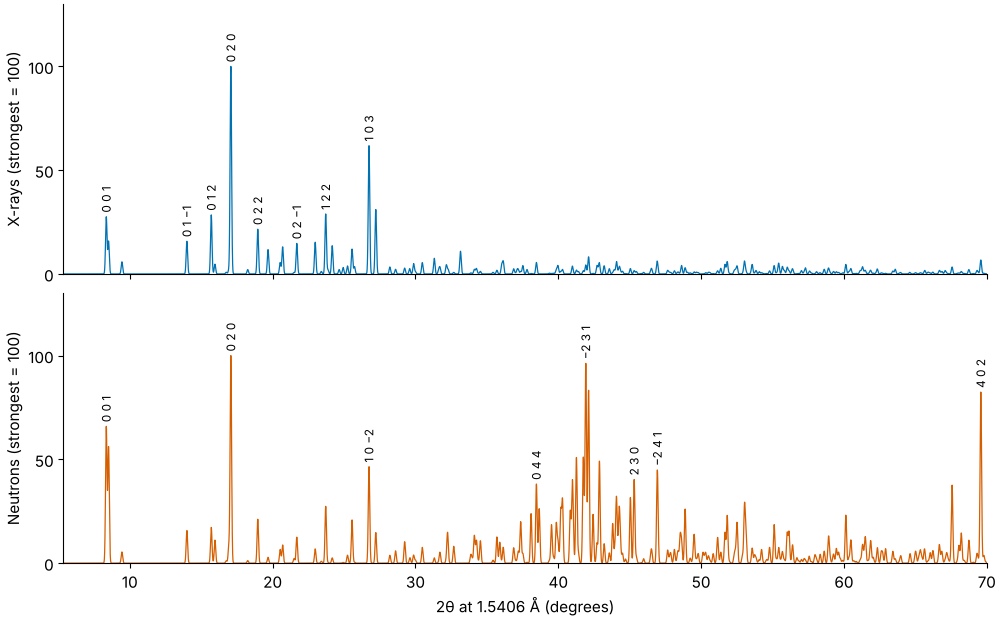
The calculated powder pattern of F2-16, for X-rays (top) and neutrons (bottom). Lines are given a full width of 0.12°, and some strong peaks are labelled, in the conventional cell of F2-16, by the reflection that adds the most at their top.

### Polymorph F2-16

DFT's static cell, in P1, has a = 5.400, b = 11.185 and c = 11.714 Å, with α = 68.7°, β = 76.7° and γ = 90.0°. No thermal expansion could be calculated for it, so that cell is used, and a warm sample's lines would shift.

#### Thermal motion

An atom of mass m has U = Σ E·e·e*/(m·ω²), averaged over the mesh's wave vectors and summed over the branches, where E is a mode's energy with its zero-point part and e the atom's part of its eigenvector. These come from the learned potential's harmonic phonons, on a mesh of 12×6×6. A finite mesh misses a little of the longest waves' motion. At 300 K the distinct sites have the following, in Å², with B = 8π²U for the mean.

| Element and Wyckoff letter | x | y | z | Least U | Middle | Greatest | Mean U | B |
| --- | --- | --- | --- | --- | --- | --- | --- | --- |
| F a | 0.7637 | 0.1383 | 0.9279 | 0.0238 | 0.0479 | 0.0580 | 0.0432 | 3.41 |
| F a | 0.2052 | 0.4550 | 0.0872 | 0.0139 | 0.0256 | 0.0275 | 0.0223 | 1.76 |
| F a | 0.7109 | 0.4551 | 0.0874 | 0.0146 | 0.0254 | 0.0270 | 0.0224 | 1.77 |
| F a | 0.3080 | 0.1386 | 0.9279 | 0.0258 | 0.0465 | 0.0575 | 0.0433 | 3.42 |
| F a | 0.5190 | 0.9281 | 0.9608 | 0.0281 | 0.0312 | 0.0509 | 0.0367 | 2.90 |
| F a | 0.5161 | 0.6559 | 0.9714 | 0.0187 | 0.0203 | 0.0353 | 0.0248 | 1.95 |
| F a | 0.7008 | 0.2652 | 0.5989 | 0.0242 | 0.0392 | 0.1764 | 0.0799 | 6.31 |
| F a | 0.3466 | 0.4193 | 0.3113 | 0.0205 | 0.0290 | 0.0429 | 0.0308 | 2.44 |
| F a | 0.5092 | 0.5081 | 0.4560 | 0.0186 | 0.0446 | 0.0865 | 0.0499 | 3.94 |
| F a | 0.9077 | 0.0688 | 0.6863 | 0.0208 | 0.0316 | 0.0569 | 0.0364 | 2.88 |
| F a | 0.7221 | 0.9780 | 0.5588 | 0.0266 | 0.0352 | 0.0432 | 0.0350 | 2.76 |
| F a | 0.3383 | 0.7147 | 0.3255 | 0.0248 | 0.0259 | 0.0740 | 0.0416 | 3.28 |
| F a | 0.9986 | 0.6664 | 0.0063 | 0.0186 | 0.0194 | 0.0431 | 0.0271 | 2.14 |
| F a | 0.2136 | 0.9582 | 0.5760 | 0.0271 | 0.0303 | 0.0448 | 0.0340 | 2.69 |
| F a | 0.1433 | 0.6146 | 0.2101 | 0.0148 | 0.0274 | 0.0312 | 0.0245 | 1.93 |
| F a | 0.8790 | 0.8204 | 0.7726 | 0.0211 | 0.0465 | 0.0675 | 0.0450 | 3.55 |
| F a | 0.8585 | 0.4061 | 0.2869 | 0.0181 | 0.0187 | 0.0420 | 0.0263 | 2.07 |
| F a | 0.3504 | 0.8203 | 0.7735 | 0.0235 | 0.0444 | 0.0672 | 0.0450 | 3.56 |
| F a | 0.6504 | 0.6147 | 0.2101 | 0.0145 | 0.0275 | 0.0311 | 0.0244 | 1.92 |
| F a | 0.4086 | 0.0684 | 0.6868 | 0.0195 | 0.0321 | 0.0584 | 0.0367 | 2.89 |
| F a | 0.8252 | 0.5545 | 0.8383 | 0.0144 | 0.0272 | 0.0332 | 0.0249 | 1.97 |
| F a | 0.1764 | 0.9345 | 0.1319 | 0.0199 | 0.0309 | 0.0445 | 0.0318 | 2.51 |
| F a | 0.6909 | 0.9342 | 0.1321 | 0.0211 | 0.0309 | 0.0434 | 0.0318 | 2.51 |
| F a | 0.1748 | 0.6084 | 0.6535 | 0.0222 | 0.0252 | 0.0611 | 0.0362 | 2.86 |
| F a | 0.5193 | 0.3524 | 0.9651 | 0.0200 | 0.0203 | 0.0381 | 0.0262 | 2.07 |
| F a | 0.4338 | 0.1122 | 0.1321 | 0.0264 | 0.0286 | 0.0449 | 0.0333 | 2.63 |
| F a | 0.7105 | 0.6247 | 0.5839 | 0.0448 | 0.0543 | 0.0918 | 0.0636 | 5.02 |
| F a | 0.7106 | 0.7499 | 0.5851 | 0.0449 | 0.1032 | 0.1416 | 0.0966 | 7.62 |
| F a | 0.0135 | 0.1872 | 0.4450 | 0.0213 | 0.0376 | 0.1579 | 0.0722 | 5.70 |
| F a | 0.0398 | 0.5072 | 0.4564 | 0.0180 | 0.0454 | 0.0868 | 0.0501 | 3.95 |
| F a | 0.0623 | 0.9562 | 0.8750 | 0.0302 | 0.0338 | 0.0785 | 0.0475 | 3.75 |
| F a | 0.5433 | 0.1866 | 0.4452 | 0.0232 | 0.0365 | 0.1585 | 0.0727 | 5.74 |
| F a | 0.9184 | 0.1101 | 0.1612 | 0.0295 | 0.0313 | 0.0715 | 0.0441 | 3.48 |
| F a | 0.3405 | 0.5545 | 0.8381 | 0.0151 | 0.0266 | 0.0330 | 0.0249 | 1.97 |
| F a | 0.0611 | 0.9559 | 0.3494 | 0.0236 | 0.0440 | 0.0858 | 0.0511 | 4.04 |
| F a | 0.0390 | 0.3597 | 0.9263 | 0.0219 | 0.0275 | 0.0328 | 0.0274 | 2.16 |
| F a | 0.8485 | 0.7798 | 0.3051 | 0.0297 | 0.0348 | 0.0614 | 0.0420 | 3.31 |
| F a | 0.9128 | 0.3935 | 0.7213 | 0.0195 | 0.0497 | 0.0662 | 0.0452 | 3.57 |
| F a | 0.5892 | 0.9548 | 0.3501 | 0.0224 | 0.0450 | 0.0857 | 0.0510 | 4.03 |
| F a | 0.3702 | 0.3939 | 0.7208 | 0.0190 | 0.0503 | 0.0659 | 0.0451 | 3.56 |
| V a | 0.1330 | 0.9279 | 0.7365 | 0.0178 | 0.0281 | 0.0314 | 0.0257 | 2.03 |
| V a | 0.7255 | 0.1359 | 0.5514 | 0.0169 | 0.0222 | 0.0752 | 0.0381 | 3.01 |
| V a | 0.8729 | 0.9466 | 0.2537 | 0.0174 | 0.0310 | 0.0399 | 0.0294 | 2.32 |
| V a | 0.3273 | 0.5537 | 0.3499 | 0.0156 | 0.0201 | 0.0419 | 0.0259 | 2.04 |
| Cr a | 0.4892 | 0.0453 | 0.0210 | 0.0186 | 0.0279 | 0.0313 | 0.0260 | 2.05 |
| Cr a | 0.1144 | 0.4636 | 0.7750 | 0.0170 | 0.0193 | 0.0350 | 0.0237 | 1.88 |
| Ge a | 0.9280 | 0.5389 | 0.1480 | 0.0102 | 0.0172 | 0.0242 | 0.0172 | 1.36 |
| Ge a | 0.5213 | 0.5074 | 0.9612 | 0.0105 | 0.0195 | 0.0216 | 0.0172 | 1.36 |

| T (K) | Mean U of F | Mean U of V | Mean U of Cr | Mean U of Ge |
| --- | --- | --- | --- | --- |
| 0 | 0.0056 | 0.0026 | 0.0024 | 0.0017 |
| 100 | 0.0151 | 0.0104 | 0.0088 | 0.0061 |
| 200 | 0.0280 | 0.0200 | 0.0167 | 0.0116 |
| 300 | 0.0412 | 0.0298 | 0.0249 | 0.0172 |
| 400 | 0.0545 | 0.0396 | 0.0330 | 0.0228 |
| 600 | 0.0813 | 0.0592 | 0.0493 | 0.0341 |
| 900 | 0.1217 | 0.0887 | 0.0739 | 0.0511 |

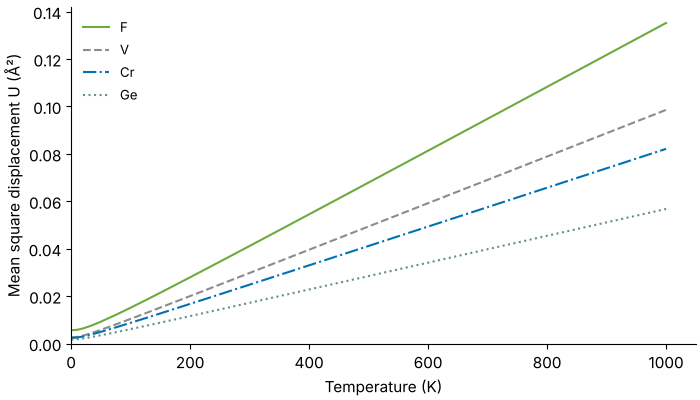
The harmonic mean square displacement along one direction in F2-16, averaged over directions and over each element's atoms. What remains at 0 K is zero-point motion.

#### The strongest X-ray line, worked through

For 0 2 0, d = 5.1890 Å, so 2θ = 17.07° and sin θ/λ = 0.0964 per Å. Each element's sum is over its atoms in the calculated cell of 48, and holds their phases and thermal factors.

| Element | f (electrons) | Sum, real part | Imaginary part |
| --- | --- | --- | --- |
| F | 8.35 | 6.623 | 1.076 |
| V | 20.61 | 1.989 | 0.205 |
| Cr | 21.92 | 1.700 | 0.097 |
| Ge | 29.70 | 1.850 | 0.553 |

Adding f times each sum gives |F| = 191.1 electrons. The line's strength is |F|² times the number of equivalent reflections, 2, times the Lorentz and polarisation factor (1 + cos²2θ)/(sin²θ·cos θ) = 87.8. Neutrons have the same form without the factor 1 + cos²2θ.

#### Lines

From 2θ = 3.1° to 70°, 343 distinct reflections reach 1% of the strongest for X-rays or for neutrons. These are the 150 strongest. Reflections that overlap are listed apart.

| h k l | d (Å) | 2θ (°) | Equivalents | X-ray F (electrons) | X-ray strength (strongest = 100) | Neutron F (fm) | Neutron strength (strongest = 100) |
| --- | --- | --- | --- | --- | --- | --- | --- |
| 0 0 1 | 10.5768 | 8.35 | 2 | 48.5 | 27.5 | 23.6 | 65.6 |
| 0 1 0 | 10.3780 | 8.51 | 2 | 37.4 | 15.7 | 22.1 | 55.8 |
| 0 1 1 | 9.3537 | 9.45 | 2 | 25.3 | 5.8 | 7.6 | 5.4 |
| 0 1 −1 | 6.3223 | 14.00 | 2 | 62.0 | 15.8 | 19.3 | 15.8 |
| 0 1 2 | 5.6386 | 15.70 | 2 | 93.6 | 28.5 | 22.6 | 17.3 |
| 0 2 1 | 5.5479 | 15.96 | 2 | 38.7 | 4.7 | 18.4 | 11.1 |
| 1 0 0 | 5.2324 | 16.93 | 2 | 17.5 | 0.9 | 11.4 | 3.8 |
| 1 0 1 | 5.2322 | 16.93 | 2 | 17.8 | 0.9 | 11.5 | 3.9 |
| 0 2 0 | 5.1890 | 17.07 | 2 | 191.1 | 100.0 | 59.0 | 100.0 |
| 0 2 2 | 4.6769 | 18.96 | 2 | 98.9 | 21.6 | 30.1 | 21.2 |
| 1 1 0 | 4.5082 | 19.68 | 2 | 53.5 | 5.8 | 8.1 | 1.4 |
| 1 −1 1 | 4.5076 | 19.68 | 2 | 53.7 | 5.9 | 8.0 | 1.4 |
| 1 0 −1 | 4.2874 | 20.70 | 2 | 59.8 | 6.6 | 15.0 | 4.4 |
| 1 0 2 | 4.2871 | 20.70 | 2 | 59.3 | 6.5 | 14.8 | 4.3 |
| 0 2 −1 | 4.0939 | 21.69 | 2 | 93.9 | 14.7 | 26.4 | 12.5 |
| 1 2 1 | 3.8673 | 22.98 | 2 | 71.9 | 7.7 | 14.6 | 3.4 |
| 1 −2 0 | 3.8668 | 22.98 | 2 | 71.8 | 7.6 | 14.6 | 3.4 |
| 1 2 2 | 3.7488 | 23.71 | 2 | 102.2 | 14.5 | 30.1 | 13.7 |
| −1 2 1 | 3.7485 | 23.72 | 2 | 102.0 | 14.4 | 30.0 | 13.7 |
| 1 1 −1 | 3.6793 | 24.17 | 2 | 71.9 | 6.9 | 9.4 | 1.3 |
| 1 −1 2 | 3.6788 | 24.17 | 2 | 71.2 | 6.8 | 9.2 | 1.2 |
| −1 1 2 | 3.4824 | 25.56 | 2 | 71.9 | 6.1 | 28.4 | 10.5 |
| 1 1 3 | 3.4823 | 25.56 | 2 | 70.4 | 5.9 | 28.0 | 10.3 |
| 1 0 −2 | 3.3305 | 26.75 | 2 | 169.4 | 30.9 | 44.1 | 23.3 |
| 1 0 3 | 3.3302 | 26.75 | 2 | 169.7 | 31.0 | 44.0 | 23.2 |
| 1 2 3 | 3.2734 | 27.22 | 2 | 122.6 | 15.6 | 25.2 | 7.4 |
| −1 2 2 | 3.2733 | 27.22 | 2 | 122.1 | 15.5 | 25.2 | 7.4 |
| 0 2 −2 | 3.1611 | 28.21 | 2 | 59.1 | 3.4 | 18.7 | 3.8 |
| 0 3 3 | 3.1179 | 28.61 | 2 | 49.0 | 2.2 | 23.7 | 5.9 |
| 1 3 2 | 3.0516 | 29.24 | 2 | 39.8 | 1.4 | 22.5 | 5.1 |
| −1 3 1 | 3.0513 | 29.24 | 2 | 39.7 | 1.4 | 22.6 | 5.2 |
| 1 1 −2 | 2.9308 | 30.48 | 2 | 58.4 | 2.8 | 20.2 | 3.8 |
| 1 −1 3 | 2.9305 | 30.48 | 2 | 57.5 | 2.7 | 20.0 | 3.8 |
| 1 3 3 | 2.8541 | 31.32 | 2 | 69.6 | 3.7 | 11.9 | 1.3 |
| −1 3 2 | 2.8539 | 31.32 | 2 | 70.4 | 3.8 | 12.0 | 1.3 |
| 0 2 4 | 2.8193 | 31.71 | 2 | 64.2 | 3.1 | 24.4 | 5.2 |
| 0 4 2 | 2.7739 | 32.24 | 2 | 21.6 | 0.3 | 40.3 | 13.7 |
| −1 2 3 | 2.7382 | 32.68 | 2 | 22.7 | 0.4 | 22.1 | 4.0 |
| 1 2 4 | 2.7382 | 32.68 | 2 | 23.3 | 0.4 | 22.3 | 4.1 |
| 2 0 1 | 2.7001 | 33.15 | 2 | 127.0 | 11.0 | 0.1 | 0.0 |
| 0 0 4 | 2.6442 | 33.87 | 2 | 27.8 | 0.5 | 22.4 | 3.9 |
| 0 3 4 | 2.6256 | 34.12 | 2 | 58.1 | 2.2 | 41.6 | 13.1 |
| 0 4 0 | 2.5945 | 34.54 | 2 | 30.7 | 0.6 | 26.3 | 5.1 |
| 0 2 −3 | 2.5129 | 35.70 | 2 | 55.6 | 1.8 | 42.5 | 12.6 |
| 0 3 −2 | 2.4993 | 35.90 | 2 | 6.4 | 0.0 | 38.2 | 10.1 |
| 2 0 −1 | 2.4048 | 37.36 | 2 | 33.2 | 0.6 | 39.3 | 9.9 |
| 2 0 3 | 2.4047 | 37.37 | 2 | 33.7 | 0.6 | 39.5 | 10.0 |
| 0 1 −4 | 2.3604 | 38.09 | 2 | 21.6 | 0.2 | 62.0 | 23.9 |
| 0 4 4 | 2.3384 | 38.47 | 2 | 11.1 | 0.1 | 55.2 | 18.6 |
| 2 2 3 | 2.3384 | 38.47 | 2 | 74.9 | 2.8 | 40.6 | 10.1 |
| −2 2 1 | 2.3383 | 38.47 | 2 | 74.6 | 2.7 | 39.4 | 9.5 |
| 0 4 −1 | 2.3270 | 38.66 | 2 | 6.9 | 0.0 | 65.9 | 26.3 |
| 0 2 5 | 2.2782 | 39.52 | 2 | 21.7 | 0.2 | 56.4 | 18.5 |
| 2 1 −1 | 2.2601 | 39.86 | 2 | 46.6 | 1.0 | 41.3 | 9.8 |
| 2 −1 3 | 2.2598 | 39.86 | 2 | 45.1 | 0.9 | 39.8 | 9.1 |
| 2 2 0 | 2.2541 | 39.96 | 2 | 63.0 | 1.8 | 26.1 | 3.9 |
| 2 −2 2 | 2.2538 | 39.97 | 2 | 61.8 | 1.7 | 26.6 | 4.0 |
| 0 1 5 | 2.2429 | 40.17 | 2 | 26.3 | 0.3 | 64.3 | 23.3 |
| 0 5 2 | 2.2364 | 40.29 | 2 | 69.5 | 2.1 | 72.8 | 29.8 |
| 0 3 5 | 2.2080 | 40.84 | 2 | 8.3 | 0.0 | 67.4 | 24.9 |
| −2 1 2 | 2.2005 | 40.98 | 2 | 65.0 | 1.8 | 56.1 | 17.2 |
| 2 1 4 | 2.2004 | 40.98 | 2 | 65.8 | 1.8 | 57.0 | 17.7 |
| 0 5 1 | 2.1975 | 41.04 | 2 | 20.4 | 0.2 | 29.2 | 4.6 |
| 2 3 2 | 2.1860 | 41.27 | 2 | 46.8 | 0.9 | 69.0 | 25.6 |
| 2 −3 0 | 2.1858 | 41.27 | 2 | 46.9 | 0.9 | 68.7 | 25.4 |
| 0 5 3 | 2.1788 | 41.41 | 2 | 53.2 | 1.2 | 29.3 | 4.6 |
| 2 2 4 | 2.1617 | 41.75 | 2 | 44.3 | 0.8 | 69.6 | 25.5 |
| −2 2 2 | 2.1617 | 41.75 | 2 | 43.4 | 0.8 | 69.3 | 25.3 |
| 2 3 3 | 2.1531 | 41.93 | 2 | 70.9 | 2.0 | 93.3 | 45.6 |
| −2 3 1 | 2.1530 | 41.93 | 2 | 71.3 | 2.1 | 94.9 | 47.1 |
| 2 0 −2 | 2.1437 | 42.12 | 2 | 102.1 | 4.2 | 90.1 | 42.1 |
| 2 0 4 | 2.1435 | 42.12 | 2 | 101.1 | 4.1 | 89.2 | 41.3 |
| 2 3 1 | 2.1286 | 42.43 | 2 | 19.7 | 0.2 | 48.2 | 11.9 |
| 2 −3 1 | 2.1283 | 42.44 | 2 | 18.4 | 0.1 | 47.7 | 11.7 |
| 0 0 5 | 2.1154 | 42.71 | 2 | 101.3 | 4.0 | 43.7 | 9.7 |
| 0 3 −3 | 2.1074 | 42.88 | 2 | 101.5 | 4.0 | 98.7 | 49.0 |
| 1 2 −3 | 2.0921 | 43.21 | 2 | 72.2 | 2.0 | 31.0 | 4.8 |
| 1 −2 4 | 2.0919 | 43.21 | 2 | 72.1 | 2.0 | 30.6 | 4.6 |
| 0 5 0 | 2.0756 | 43.57 | 2 | 82.7 | 2.5 | 31.8 | 4.9 |
| 0 2 −4 | 2.0650 | 43.81 | 2 | 38.0 | 0.5 | 62.6 | 19.0 |
| 0 4 5 | 2.0578 | 43.97 | 2 | 35.1 | 0.4 | 38.0 | 7.0 |
| 2 2 −1 | 2.0532 | 44.07 | 2 | 64.5 | 1.5 | 56.0 | 15.0 |
| 2 −2 3 | 2.0529 | 44.08 | 2 | 64.9 | 1.5 | 55.9 | 15.0 |
| 0 4 −2 | 2.0469 | 44.21 | 2 | 34.7 | 0.4 | 38.5 | 7.1 |
| 0 5 4 | 2.0444 | 44.27 | 2 | 92.5 | 3.1 | 66.2 | 20.8 |
| 2 3 4 | 2.0411 | 44.34 | 2 | 39.5 | 0.6 | 29.5 | 4.1 |
| −2 3 2 | 2.0410 | 44.35 | 2 | 41.0 | 0.6 | 30.7 | 4.5 |
| 2 1 −2 | 2.0111 | 45.04 | 2 | 61.7 | 1.3 | 58.9 | 16.0 |
| 2 −1 4 | 2.0108 | 45.05 | 2 | 61.0 | 1.3 | 58.4 | 15.7 |
| 2 3 0 | 1.9999 | 45.31 | 2 | 48.6 | 0.8 | 66.7 | 20.3 |
| 2 −3 2 | 1.9996 | 45.31 | 2 | 48.8 | 0.8 | 66.3 | 20.1 |
| 2 4 3 | 1.9349 | 46.92 | 2 | 73.7 | 1.7 | 55.6 | 13.3 |
| −2 4 1 | 1.9347 | 46.92 | 2 | 73.9 | 1.7 | 55.0 | 13.0 |
| 2 4 2 | 1.9336 | 46.95 | 2 | 45.4 | 0.6 | 46.9 | 9.4 |
| 2 −4 0 | 1.9334 | 46.96 | 2 | 45.0 | 0.6 | 45.9 | 9.0 |
| 0 5 −1 | 1.9068 | 47.65 | 2 | 73.8 | 1.7 | 38.6 | 6.2 |
| 0 2 6 | 1.8986 | 47.87 | 2 | 48.2 | 0.7 | 31.6 | 4.1 |
| 0 3 6 | 1.8795 | 48.39 | 2 | 54.7 | 0.9 | 36.0 | 5.3 |
| 2 4 4 | 1.8744 | 48.53 | 2 | 21.6 | 0.1 | 39.6 | 6.4 |
| −2 4 2 | 1.8743 | 48.53 | 2 | 21.5 | 0.1 | 39.4 | 6.3 |
| 0 5 5 | 1.8707 | 48.63 | 2 | 102.0 | 3.0 | 41.5 | 7.0 |
| 0 6 2 | 1.8618 | 48.88 | 2 | 102.3 | 3.0 | 80.6 | 26.1 |
| 2 2 −2 | 1.8396 | 49.51 | 2 | 42.1 | 0.5 | 41.1 | 6.6 |
| 2 −2 4 | 1.8394 | 49.52 | 2 | 42.4 | 0.5 | 41.6 | 6.8 |
| 0 6 1 | 1.8184 | 50.13 | 2 | 15.6 | 0.1 | 36.3 | 5.1 |
| 0 4 −3 | 1.7945 | 50.84 | 2 | 23.2 | 0.1 | 33.2 | 4.1 |
| 0 6 4 | 1.7840 | 51.16 | 2 | 70.2 | 1.3 | 53.7 | 10.7 |
| 2 4 5 | 1.7677 | 51.67 | 2 | 95.2 | 2.3 | 44.6 | 7.3 |
| −2 4 3 | 1.7676 | 51.67 | 2 | 95.7 | 2.3 | 45.1 | 7.4 |
| 2 4 0 | 1.7628 | 51.82 | 2 | 104.6 | 2.7 | 46.6 | 7.9 |
| 0 0 6 | 1.7628 | 51.82 | 2 | 42.9 | 0.5 | 44.2 | 7.1 |
| 2 −4 2 | 1.7626 | 51.83 | 2 | 103.0 | 2.7 | 46.0 | 7.7 |
| 0 2 −5 | 1.7446 | 52.40 | 2 | 67.9 | 1.1 | 35.2 | 4.4 |
| −2 2 4 | 1.7412 | 52.51 | 2 | 86.5 | 1.8 | 51.5 | 9.5 |
| 2 2 6 | 1.7412 | 52.51 | 2 | 88.4 | 1.9 | 52.4 | 9.8 |
| −2 1 4 | 1.7253 | 53.03 | 2 | 108.2 | 2.8 | 62.3 | 13.6 |
| 2 1 6 | 1.7252 | 53.04 | 2 | 106.1 | 2.7 | 61.1 | 13.1 |
| 2 5 3 | 1.7224 | 53.13 | 2 | 50.2 | 0.6 | 41.7 | 6.1 |
| −2 5 1 | 1.7222 | 53.14 | 2 | 48.6 | 0.6 | 41.2 | 5.9 |
| −2 3 4 | 1.7092 | 53.57 | 2 | 99.6 | 2.3 | 32.9 | 3.7 |
| 0 5 6 | 1.6901 | 54.23 | 2 | 40.1 | 0.4 | 41.6 | 5.9 |
| −3 1 1 | 1.6741 | 54.79 | 2 | 59.8 | 0.8 | 34.5 | 4.0 |
| 2 0 −4 | 1.6652 | 55.11 | 2 | 92.7 | 1.9 | 47.6 | 7.5 |
| 2 0 6 | 1.6651 | 55.11 | 2 | 93.1 | 1.9 | 48.0 | 7.6 |
| 3 0 −1 | 1.6564 | 55.43 | 2 | 109.4 | 2.6 | 33.5 | 3.7 |
| 3 0 4 | 1.6563 | 55.43 | 2 | 110.9 | 2.6 | 34.1 | 3.8 |
| 2 2 −3 | 1.6404 | 56.02 | 2 | 68.4 | 1.0 | 37.4 | 4.5 |
| 2 −2 5 | 1.6402 | 56.02 | 2 | 67.0 | 0.9 | 36.9 | 4.4 |
| 0 1 −6 | 1.6399 | 56.03 | 2 | 79.5 | 1.3 | 41.9 | 5.6 |
| 2 4 6 | 1.6367 | 56.15 | 2 | 60.4 | 0.8 | 48.0 | 7.4 |
| −2 4 4 | 1.6366 | 56.15 | 2 | 59.7 | 0.7 | 48.0 | 7.4 |
| 2 5 5 | 1.6299 | 56.41 | 2 | 59.7 | 0.7 | 34.1 | 3.7 |
| 0 4 −4 | 1.5806 | 58.33 | 2 | 47.3 | 0.4 | 37.0 | 4.1 |
| 0 7 4 | 1.5661 | 58.93 | 2 | 101.6 | 1.9 | 52.4 | 8.1 |
| 0 5 −3 | 1.5533 | 59.46 | 2 | 48.5 | 0.4 | 41.4 | 5.0 |
| 2 5 6 | 1.5378 | 60.12 | 2 | 101.3 | 1.8 | 56.4 | 9.2 |
| −2 5 4 | 1.5377 | 60.13 | 2 | 102.6 | 1.9 | 57.0 | 9.4 |
| −2 1 5 | 1.5295 | 60.48 | 2 | 85.5 | 1.3 | 44.4 | 5.6 |
| 2 1 7 | 1.5294 | 60.49 | 2 | 84.2 | 1.3 | 43.8 | 5.5 |
| 0 7 5 | 1.5065 | 61.50 | 2 | 62.1 | 0.7 | 53.5 | 8.0 |
| 0 6 −2 | 1.4882 | 62.35 | 2 | 59.2 | 0.6 | 37.5 | 3.8 |
| 0 7 0 | 1.4826 | 62.61 | 2 | 54.8 | 0.5 | 42.7 | 5.0 |
| 2 1 −5 | 1.4017 | 66.67 | 2 | 72.0 | 0.7 | 41.7 | 4.3 |
| 2 −1 7 | 1.4016 | 66.68 | 2 | 71.2 | 0.7 | 41.2 | 4.2 |
| 2 6 0 | 1.3853 | 67.56 | 2 | 104.9 | 1.5 | 85.5 | 17.8 |
| 2 −6 2 | 1.3852 | 67.57 | 2 | 103.6 | 1.5 | 85.1 | 17.6 |
| 0 3 −6 | 1.3766 | 68.05 | 2 | 56.1 | 0.4 | 57.6 | 8.0 |
| 2 7 4 | 1.3738 | 68.21 | 2 | 64.5 | 0.6 | 54.2 | 7.1 |
| −2 7 2 | 1.3737 | 68.22 | 2 | 64.5 | 0.6 | 54.1 | 7.0 |
| 4 0 2 | 1.3500 | 69.58 | 2 | 215.0 | 6.0 | 181.3 | 76.9 |

### Limits

As a test, six supercells were drawn from the harmonic phonons' own distribution of displacements, with zero-point motion. This is the rms force that the harmonic constants miss in them, as a share of the whole, at the first of 100, 300 and 600 K where it passes 40%. The test's supercell is smaller than the phonons', and has harmonic constants of its own. A large share need not shift an element's mean frequency much.

| T (K) | All atoms of F2-16 | F | V | Cr | Ge |
| --- | --- | --- | --- | --- | --- |
| 300 | 42% | 50% | 29% | 27% | 24% |

Texture, absorption, anomalous scattering and diffuse scattering are left out. No thermal expansion could be calculated for F2-16, so its cell is the static one, and a warm sample's lines would shift. The neutron pattern is the nuclei's alone, with no magnetic lines. With the force constants interpolated between the supercell's own wave vectors, F2-16 has imaginary modes down to 0.30i THz, which are left out of any sum that meets them. At q = (0, 0, 1/6) in the conventional cell's reciprocal axes, interpolation gives 0.30i THz, and a supercell that holds that wave vector gives 0.22 THz. So that mode is an artefact of the interpolation. In F2-16 42% of the rms force at 300 K isn't harmonic, so its values at that temperature and above are rough. No separate long-range electric term is added to the phonons, so the splitting of longitudinal from transverse optical modes is missing at Γ and rough near it.

## Local structure and the atoms' vibrations of polymorph F2-16

The phonons here are calculated in the learned interatomic potential that was used for the structure search.

Total scattering and X-ray absorption fine structure see distances between atoms, blurred by vibration. Neighbours tend to move together, so the blur is less than their separate motions would give. For two atoms joined by the unit vector d, the mean square relative displacement is σ² = d·U₁·d + d·U₂·d − 2⟨(d·u₁)(d·u₂)⟩, where U is an atom's own mean square displacement and the last term is summed over all the phonons with their phases.

### Polymorph F2-16

The phonons are the learned potential's, from a supercell of 2976 atoms and a mesh of 12×6×6 wave vectors. Distances are those of its static structure, with no thermal expansion.

#### Near contacts

Each row is a set of contacts that symmetry makes equal, in the first shell of its two elements. Two elements are listed if their shortest distance is within 1.25 times the larger of their nearest-neighbour distances. A shell ends at the widest gap in their distances that begins within 1.35 times the shortest. σ² is in Å². The last column is the share of the two atoms' separate motion at 300 K that their moving together removes.

| Pair | Length (Å) | In the primitive cell | σ² at 20 K | σ² at 100 K | σ² at 200 K | σ² at 300 K | σ² at 450 K | σ² at 600 K | Correlation |
| --- | --- | --- | --- | --- | --- | --- | --- | --- | --- |
| F–F | 1.409 | 1 | 0.0018 | 0.0018 | 0.0019 | 0.0019 | 0.0020 | 0.0023 | 98% |
| V–F | 1.687 | 2 | 0.0015 | 0.0015 | 0.0016 | 0.0016 | 0.0018 | 0.0021 | 96% |
| V–F | 1.689 | 2 | 0.0015 | 0.0015 | 0.0016 | 0.0016 | 0.0018 | 0.0021 | 96% |
| V–F | 1.694 | 2 | 0.0016 | 0.0016 | 0.0016 | 0.0017 | 0.0019 | 0.0022 | 97% |
| V–F | 1.700 | 2 | 0.0016 | 0.0016 | 0.0016 | 0.0017 | 0.0019 | 0.0022 | 97% |
| V–F | 1.708 | 1 | 0.0016 | 0.0016 | 0.0016 | 0.0017 | 0.0019 | 0.0022 | 98% |
| V–F | 1.708 | 1 | 0.0016 | 0.0016 | 0.0016 | 0.0017 | 0.0019 | 0.0022 | 98% |
| V–F | 1.713 | 1 | 0.0016 | 0.0016 | 0.0016 | 0.0017 | 0.0020 | 0.0023 | 97% |
| V–F | 1.719 | 1 | 0.0016 | 0.0016 | 0.0016 | 0.0017 | 0.0020 | 0.0023 | 98% |
| V–F | 1.727 | 1 | 0.0017 | 0.0017 | 0.0017 | 0.0018 | 0.0021 | 0.0024 | 98% |
| V–F | 1.728 | 1 | 0.0017 | 0.0017 | 0.0017 | 0.0018 | 0.0021 | 0.0024 | 97% |
| V–F | 1.729 | 1 | 0.0017 | 0.0017 | 0.0017 | 0.0018 | 0.0021 | 0.0024 | 98% |
| V–F | 1.729 | 1 | 0.0017 | 0.0017 | 0.0017 | 0.0018 | 0.0021 | 0.0024 | 98% |
| V–F | 1.943 | 2 | 0.0029 | 0.0030 | 0.0035 | 0.0042 | 0.0056 | 0.0071 | 92% |
| V–F | 1.965 | 2 | 0.0031 | 0.0033 | 0.0040 | 0.0050 | 0.0068 | 0.0087 | 93% |
| V–F | 1.990 | 2 | 0.0033 | 0.0035 | 0.0043 | 0.0055 | 0.0076 | 0.0097 | 89% |
| V–F | 2.016 | 2 | 0.0032 | 0.0034 | 0.0041 | 0.0052 | 0.0071 | 0.0091 | 87% |
| Cr–F | 1.679 | 1 | 0.0016 | 0.0016 | 0.0016 | 0.0016 | 0.0019 | 0.0022 | 97% |
| Cr–F | 1.687 | 1 | 0.0016 | 0.0016 | 0.0016 | 0.0017 | 0.0019 | 0.0023 | 97% |
| Cr–F | 1.690 | 1 | 0.0016 | 0.0016 | 0.0016 | 0.0017 | 0.0020 | 0.0023 | 97% |
| Cr–F | 1.693 | 1 | 0.0016 | 0.0016 | 0.0016 | 0.0017 | 0.0020 | 0.0023 | 97% |
| Cr–F | 1.694 | 2 | 0.0016 | 0.0016 | 0.0016 | 0.0017 | 0.0019 | 0.0022 | 96% |
| Cr–F | 1.701 | 2 | 0.0016 | 0.0016 | 0.0016 | 0.0017 | 0.0019 | 0.0023 | 97% |
| Cr–F | 1.972 | 2 | 0.0030 | 0.0031 | 0.0037 | 0.0047 | 0.0063 | 0.0080 | 91% |
| Cr–F | 2.010 | 2 | 0.0030 | 0.0032 | 0.0039 | 0.0049 | 0.0066 | 0.0084 | 88% |
| Ge–F | 1.690 | 1 | 0.0015 | 0.0015 | 0.0015 | 0.0016 | 0.0018 | 0.0021 | 96% |
| Ge–F | 1.693 | 1 | 0.0015 | 0.0015 | 0.0015 | 0.0016 | 0.0018 | 0.0021 | 96% |
| Ge–F | 1.701 | 1 | 0.0015 | 0.0015 | 0.0016 | 0.0016 | 0.0019 | 0.0022 | 96% |
| Ge–F | 1.705 | 1 | 0.0015 | 0.0015 | 0.0016 | 0.0017 | 0.0019 | 0.0023 | 95% |
| Ge–F | 1.823 | 2 | 0.0022 | 0.0022 | 0.0024 | 0.0028 | 0.0036 | 0.0045 | 91% |
| Ge–F | 1.835 | 2 | 0.0023 | 0.0024 | 0.0027 | 0.0031 | 0.0041 | 0.0051 | 91% |
| Ge–F | 1.883 | 2 | 0.0026 | 0.0028 | 0.0032 | 0.0040 | 0.0053 | 0.0068 | 89% |
| Ge–F | 1.899 | 2 | 0.0027 | 0.0029 | 0.0034 | 0.0043 | 0.0057 | 0.0073 | 87% |

Where a shell is narrow, a measurement sees its thermal σ² and the static variance of its lengths added together. By kind, and split at any gap of over 0.2 Å, these are:

| Pair | Contacts in the primitive cell | Mean length (Å) | Static variance (Å²) | Thermal σ² at 20 K (Å²) | At 300 K | Range of lengths (Å) | Range of σ² at 300 K |
| --- | --- | --- | --- | --- | --- | --- | --- |
| F–F | 1 | 1.409 | 0.0000 | 0.0018 | 0.0019 | 1.409 to 1.409 | 0.0019 to 0.0019 |
| V–F from 1.69 Å | 16 | 1.706 | 0.0002 | 0.0016 | 0.0017 | 1.687 to 1.729 | 0.0016 to 0.0018 |
| V–F from 1.94 Å | 8 | 1.979 | 0.0007 | 0.0031 | 0.0050 | 1.943 to 2.016 | 0.0042 to 0.0055 |
| Cr–F from 1.68 Å | 8 | 1.692 | 0.0000 | 0.0016 | 0.0017 | 1.679 to 1.701 | 0.0016 to 0.0017 |
| Cr–F from 1.97 Å | 4 | 1.991 | 0.0004 | 0.0030 | 0.0048 | 1.972 to 2.010 | 0.0047 to 0.0049 |
| Ge–F | 12 | 1.806 | 0.0066 | 0.0022 | 0.0029 | 1.690 to 1.899 | 0.0016 to 0.0043 |

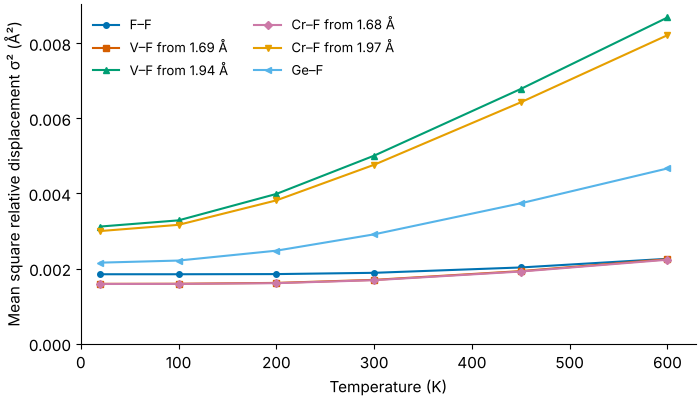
The mean σ² of each kind of near contact in F2-16. A stiff bond has a small value that rises slowly.

#### Pair distribution

Every pair within 13.5 Å adds a Gaussian of variance σ² at its distance. With ρᵢⱼ(r) the pairs of two elements per Å and per atom, each counted from both of its atoms, ρ the atoms per Å³ and w an element's weight, G(r) = Σ wᵢ·wⱼ·ρᵢⱼ(r)/(⟨w⟩²·r) − 4πr·ρ. Here ρ = 1/13.627. For X-rays w is taken as the atomic number, and for neutrons it is the natural element's scattering length in pymatgen's table. That length is negative for V, whose pairs with the other elements give negative peaks. At 300 K, in 1/Å²:

| r (Å) | X-rays | neutrons |
| --- | --- | --- |
| 1.20 | −1.11 | −1.11 |
| 1.30 | −1.19 | −1.18 |
| 1.40 | −1.13 | −0.97 |
| 1.50 | −1.37 | −1.35 |
| 1.60 | −0.80 | −1.26 |
| 1.70 | 8.71 | 1.31 |
| 1.80 | 0.84 | −0.18 |
| 1.90 | 1.12 | −0.23 |
| 2.00 | 0.39 | −1.33 |
| 2.10 | −1.36 | −1.82 |
| 2.20 | −1.92 | −1.87 |
| 2.30 | −1.59 | −1.03 |
| 2.40 | −0.21 | 1.87 |
| 2.50 | 1.32 | 5.09 |
| 2.60 | 0.85 | 4.23 |
| 2.70 | −0.42 | 1.72 |
| 2.80 | −0.99 | 0.66 |
| 2.90 | −1.26 | 0.17 |
| 3.00 | −1.48 | −0.31 |
| 3.10 | −1.51 | −0.73 |
| 3.20 | −1.23 | −0.93 |
| 3.30 | −0.78 | −0.75 |
| 3.40 | −0.53 | −0.71 |
| 3.50 | 0.48 | −1.01 |
| 3.60 | 1.87 | −0.47 |
| 3.70 | 1.14 | −0.10 |
| 3.80 | −0.17 | −0.76 |
| 3.90 | −0.82 | −1.28 |
| 4.00 | −0.99 | −1.47 |
| 4.10 | −0.53 | −1.26 |
| 4.20 | 0.41 | −0.63 |
| 4.30 | 1.06 | 0.12 |
| 4.40 | 1.04 | 0.79 |
| 4.50 | 0.70 | 1.33 |
| 4.60 | 0.40 | 1.51 |
| 4.70 | 0.08 | 1.25 |
| 4.80 | −0.34 | 0.81 |
| 4.90 | −0.64 | 0.38 |
| 5.00 | −0.66 | 0.09 |
| 5.10 | −0.28 | 0.14 |
| 5.20 | 0.65 | 0.58 |
| 5.30 | 1.47 | 0.89 |
| 5.40 | 1.17 | 0.55 |
| 5.50 | 0.27 | −0.11 |
| 5.60 | −0.27 | −0.63 |
| 5.70 | −0.57 | −0.94 |
| 5.80 | −0.77 | −1.02 |
| 5.90 | −0.76 | −0.83 |
| 6.00 | −0.59 | −0.50 |
| 6.10 | −0.47 | −0.27 |
| 6.20 | −0.49 | −0.31 |
| 6.30 | −0.55 | −0.48 |
| 6.40 | −0.48 | −0.58 |
| 6.50 | −0.28 | −0.57 |
| 6.60 | 0.00 | −0.43 |
| 6.70 | 0.38 | −0.04 |
| 6.80 | 0.76 | 0.60 |
| 6.90 | 0.95 | 1.26 |
| 7.00 | 1.01 | 1.64 |
| 7.10 | 1.03 | 1.60 |
| 7.20 | 0.76 | 1.16 |
| 7.30 | 0.40 | 0.59 |
| 7.40 | 0.31 | 0.14 |
| 7.50 | 0.31 | −0.09 |
| 7.60 | 0.18 | −0.19 |
| 7.70 | −0.10 | −0.33 |
| 7.80 | −0.36 | −0.51 |
| 7.90 | −0.45 | −0.64 |
| 8.00 | −0.38 | −0.68 |

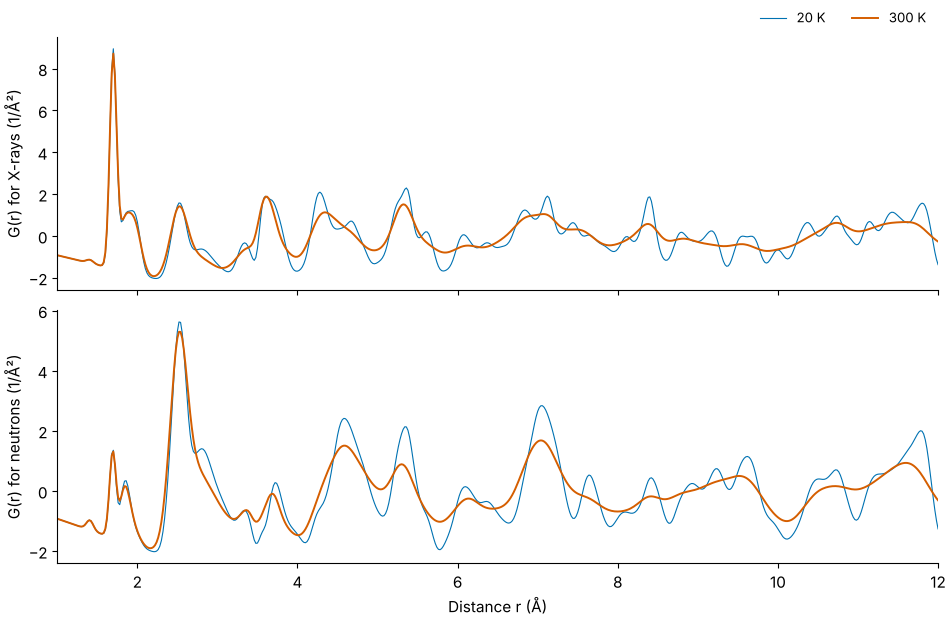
The reduced pair distribution function of F2-16 at 20 and 300 K, weighted for X-rays and for neutrons. The peaks' widths come from harmonic vibration alone, with no instrument's blur.

#### Kinetic energies and isotopes

An atom's kinetic energy K is half of its share of every mode's energy, and its mean force constant is its mass times its mean square angular frequency. K exceeds the classical 3kT/2 by an amount that, when hot, goes as the force constant over the mass, so among one element's sites the stiffest draws the heavy isotopes most. Modes too soft to count elsewhere are given their classical energy here. For a nominal isotope one unit heavier than the element's mean mass m, whether or not it has one, ln β = (K/kT − 3/2)/(m + 1), to first order in the mass. For the first site below at 300 K that is (49.981/25.852 − 1.5)/(19.00 + 1) = 21.67×10⁻³. Between two phases at equilibrium the difference of their 1000 ln β is the vibrational part of the fractionation, per thousand. In the heaviest elements the nucleus's size matters more.

| Element | Atoms | Nearest neighbour (Å) | K at 20 K (meV) | K at 300 K | K at 600 K | Force constant (N/m) | 1000 ln β at 300 K | At 600 K |
| --- | --- | --- | --- | --- | --- | --- | --- | --- |
| F | 2 | 1.701 | 30.753 | 49.981 | 83.790 | 196 | 21.67 | 6.03 |
| F | 2 | 1.883 | 32.697 | 48.954 | 82.953 | 166 | 19.68 | 5.22 |
| F | 1 | 1.687 | 31.698 | 50.237 | 83.927 | 200 | 22.16 | 6.16 |
| F | 1 | 1.690 | 34.283 | 51.464 | 84.616 | 222 | 24.54 | 6.83 |
| F | 1 | 1.719 | 30.299 | 49.766 | 83.666 | 192 | 21.25 | 5.91 |
| F | 1 | 1.708 | 32.868 | 50.836 | 84.272 | 211 | 23.32 | 6.49 |
| F | 2 | 1.689 | 31.259 | 50.663 | 84.245 | 211 | 22.99 | 6.47 |
| F | 2 | 1.965 | 30.023 | 47.600 | 82.200 | 143 | 17.06 | 4.49 |
| F | 1 | 1.729 | 32.063 | 50.157 | 83.833 | 197 | 22.01 | 6.07 |
| F | 1 | 1.708 | 31.531 | 50.285 | 83.978 | 202 | 22.26 | 6.21 |
| F | 1 | 1.693 | 33.457 | 51.100 | 84.408 | 215 | 23.83 | 6.63 |
| F | 1 | 1.728 | 31.668 | 50.008 | 83.752 | 194 | 21.72 | 5.99 |
| F | 2 | 1.835 | 32.588 | 49.020 | 82.997 | 168 | 19.81 | 5.26 |
| F | 2 | 1.687 | 31.397 | 50.762 | 84.309 | 214 | 23.18 | 6.53 |
| F | 1 | 1.705 | 33.640 | 50.936 | 84.278 | 211 | 23.52 | 6.50 |
| F | 2 | 1.823 | 32.971 | 49.330 | 83.177 | 173 | 20.41 | 5.44 |
| F | 2 | 1.943 | 30.827 | 48.026 | 82.433 | 150 | 17.89 | 4.72 |
| F | 1 | 1.693 | 31.965 | 50.198 | 83.886 | 199 | 22.09 | 6.12 |
| F | 1 | 1.701 | 33.635 | 51.031 | 84.350 | 213 | 23.70 | 6.57 |
| F | 1 | 1.690 | 33.183 | 50.722 | 84.163 | 207 | 23.10 | 6.39 |
| F | 1 | 1.409 | 21.664 | 48.015 | 83.082 | 180 | 17.87 | 5.34 |
| F | 1 | 1.409 | 20.204 | 47.797 | 82.970 | 177 | 17.44 | 5.24 |
| F | 2 | 1.694 | 30.981 | 50.435 | 84.096 | 206 | 22.55 | 6.33 |
| F | 1 | 1.713 | 31.308 | 50.125 | 83.872 | 199 | 21.95 | 6.11 |
| F | 1 | 1.729 | 30.936 | 49.734 | 83.599 | 189 | 21.19 | 5.84 |
| F | 2 | 1.700 | 30.796 | 50.233 | 83.961 | 202 | 22.16 | 6.19 |
| F | 1 | 1.679 | 33.149 | 50.938 | 84.332 | 213 | 23.52 | 6.55 |
| F | 1 | 1.727 | 30.668 | 49.667 | 83.582 | 189 | 21.06 | 5.83 |
| F | 2 | 1.694 | 30.870 | 50.255 | 83.974 | 202 | 22.20 | 6.21 |
| V | 1 | 1.687 | 37.339 | 54.570 | 86.529 | 764 | 11.76 | 3.34 |
| V | 1 | 1.694 | 37.391 | 54.472 | 86.444 | 755 | 11.69 | 3.31 |
| V | 1 | 1.700 | 37.182 | 54.222 | 86.272 | 739 | 11.50 | 3.25 |
| V | 1 | 1.689 | 37.676 | 54.920 | 86.762 | 785 | 12.02 | 3.43 |
| Cr | 1 | 1.687 | 37.527 | 54.491 | 86.442 | 770 | 11.47 | 3.24 |
| Cr | 1 | 1.679 | 37.641 | 54.709 | 86.603 | 786 | 11.63 | 3.30 |
| Ge | 1 | 1.693 | 28.454 | 48.118 | 82.672 | 611 | 4.91 | 1.34 |
| Ge | 1 | 1.690 | 28.500 | 48.164 | 82.707 | 616 | 4.93 | 1.35 |

### Limits

As a test, six supercells were drawn from the harmonic phonons' own distribution of displacements, with zero-point motion. This is the rms force that the harmonic constants miss in them, as a share of the whole, at the first of 100, 300 and 600 K where it passes 40%. The test's supercell is smaller than the phonons', and has harmonic constants of its own. A large share need not shift an element's mean frequency much.

| T (K) | All atoms of F2-16 | F | V | Cr | Ge |
| --- | --- | --- | --- | --- | --- |
| 300 | 42% | 50% | 29% | 27% | 24% |

The motion is harmonic, so the peaks are symmetric. These values have no error bar of their own. With the force constants interpolated between the supercell's own wave vectors, F2-16 has imaginary modes down to 0.30i THz, which are left out of any sum that meets them. At q = (0, 0, 1/6) in the conventional cell's reciprocal axes, interpolation gives 0.30i THz, and a supercell that holds that wave vector gives 0.22 THz. So that mode is an artefact of the interpolation. The potential has no spins, so magnetic order, its heat capacity and its coupling to the lattice are left out. In F2-16 42% of the rms force at 300 K isn't harmonic, so its values at that temperature and above are rough. No separate long-range electric term is added to the phonons, so the splitting of longitudinal from transverse optical modes is missing at Γ and rough near it.
